# Simulated properties of K3AgSe2O6, polymorph S699

The nominal charges in K3AgSe2O6 are K +1, Ag +1, Se +4 and O -2. A structure search gave the polymorphs and their orderings their names. “The learned potential” is the interatomic potential of that search. These logs supplement a report on the compound, whose other calculations supply the inputs that aren't derived here.

S1045, an ordered state of polymorph S699, as relaxed in r²SCAN+rVV10 with no U, in fractional coordinates:
P2/m; a 6.818, b 5.928, c 10.253, α 90.0, β 90.4, γ 90.0
K 2m 0.647 0.000 0.831
K 1c 0.000 0.000 0.500
K 2n 0.355 0.500 0.665
K 1e 0.500 0.500 0.000
Ag 1g 0.500 0.000 0.500
Ag 1b 0.000 0.500 0.000
Se 2m 0.150 0.000 0.830
Se 2n 0.839 0.500 0.663
O 4o 0.249 0.223 0.910
O 4o 0.724 0.724 0.592
O 2n 0.744 0.500 0.815
O 2m 0.278 0.000 0.688
K has 6 or 9 O at 2.53–3.13 Å; Ag has 6 O at 2.43–2.57 Å; Se has 3 O at 1.69–1.70 Å.
By those neighbours, the K polyhedra share corners, edges and faces with one another and form a three-dimensional network; no two Ag share an anion; no two Se share an anion. All the bonds between cations and anions together form a three-dimensional network.

A calculation below may use another cell or other axes, or relax the structure again.

## Thermal expansion and heat capacity of polymorph S699

The phonons here are calculated in the learned interatomic potential that was used for the structure search.

A harmonic crystal doesn't expand. A real one does because its frequencies change with strain, so that straining it can lower the phonons' free energy at the cost of some elastic energy. Two routes are taken. The first expands to first order about the static structure, which gives every direction. The second finds the least of the free energy over several volumes, which also gives the bulk modulus against temperature, but it keeps the static shape of the cell at each volume. Neither includes the change of frequency that the phonons' own amplitudes bring.

### Polymorph S699

The structure (P2/m, 24 atoms) was taken from DFT and relaxed again in the learned potential, since phonons need a structure at rest in the forces that are used. Its volume went from 17.265 to 17.517 Å³ per atom, a change of 1.5%, and the furthest that an atom moved within the cell was 1.093 Å. The conventional cell is then a = 6.943, b = 5.709 and c = 10.612 Å, with α = 89.5°, β = 91.3° and γ = 88.9°. A shaken copy fell 7.5 meV per atom lower than the unshaken one had relaxed to, ending in P1, and that copy is the one used.

The force constants come from moving each of the 24 atoms of the primitive cell by ±0.02 Å along three axes, in a supercell of 336 atoms whose shortest repeat is 18.3 Å. On a mesh of 12×10×6 wave vectors, which avoids Γ, the frequencies reach 25.52 THz and average 8.35 THz. As interpolated, the lowest is imaginary, at 0.43i THz, and the 0.09% of the modes that are imaginary or under 0.1 THz are left out of every sum.

The softest interpolated modes were calculated again in supercells that hold their wave vectors, which are given in the conventional cell's reciprocal axes.

| q | Atoms in the supercell | Lowest mode as interpolated (THz) | Calculated directly (THz) |
| --- | --- | --- | --- |
| (−2/7, 0, −1/7) | 168 | 0.48i | 0.53 |
| (0, −1/2, 0) | 48 | 0.46i | 0.57 |
| (−1/4, 0, −1/8) | 192 | 0.47i | 0.47 |

The mesh's modes are spread as follows, per atom of the crystal. Each mode is divided among the elements by their shares of its kinetic energy.

| Frequency (THz) | All | O | K | Se | Ag |
| --- | --- | --- | --- | --- | --- |
| 0.00 to 0.85 | 0.0384 | 0.0083 | 0.0084 | 0.0103 | 0.0114 |
| 0.85 to 1.70 | 0.2564 | 0.0478 | 0.0391 | 0.0501 | 0.1193 |
| 1.70 to 2.55 | 0.3064 | 0.0904 | 0.0760 | 0.0865 | 0.0534 |
| 2.55 to 3.40 | 0.3405 | 0.1202 | 0.1132 | 0.0855 | 0.0216 |
| 3.40 to 4.25 | 0.3571 | 0.1073 | 0.1744 | 0.0613 | 0.0142 |
| 4.25 to 5.11 | 0.3203 | 0.1006 | 0.1744 | 0.0332 | 0.0121 |
| 5.11 to 5.96 | 0.2058 | 0.0869 | 0.0998 | 0.0130 | 0.0061 |
| 5.96 to 6.81 | 0.1258 | 0.0579 | 0.0565 | 0.0083 | 0.0031 |
| 6.81 to 7.66 | 0.0473 | 0.0330 | 0.0046 | 0.0031 | 0.0066 |
| 10.21 to 11.06 | 0.1343 | 0.1207 | 0.0007 | 0.0129 | 0.0001 |
| 11.06 to 11.91 | 0.1983 | 0.1773 | 0.0013 | 0.0189 | 0.0007 |
| 11.91 to 12.76 | 0.0008 | 0.0007 | 0.0000 | 0.0001 | 0.0000 |
| 12.76 to 13.61 | 0.0899 | 0.0686 | 0.0006 | 0.0206 | 0.0001 |
| 13.61 to 14.46 | 0.0767 | 0.0610 | 0.0003 | 0.0147 | 0.0008 |
| 21.27 to 22.12 | 0.0417 | 0.0340 | 0.0000 | 0.0077 | 0.0000 |
| 22.12 to 22.97 | 0.0780 | 0.0627 | 0.0000 | 0.0152 | 0.0000 |
| 22.97 to 23.82 | 0.1343 | 0.1091 | 0.0000 | 0.0251 | 0.0000 |
| 23.82 to 24.67 | 0.0794 | 0.0675 | 0.0001 | 0.0118 | 0.0000 |
| 24.67 to 25.53 | 0.1667 | 0.1455 | 0.0001 | 0.0210 | 0.0000 |

#### Heat capacity and entropy

With x = hν/kT, a mode adds k·x²eˣ/(eˣ − 1)² to the heat capacity, k[x/(eˣ − 1) − ln(1 − e⁻ˣ)] to the entropy, and hν/2 + kT ln(1 − e⁻ˣ) to the free energy. These are averaged over the mesh, and given per atom. The mean square frequency is 129.21 THz², which corresponds to a Debye temperature of (h/k)·√(5⟨ν²⟩/3) = 704 K.

| T (K) | Free energy (meV) | Energy (meV) | Entropy (k) | Cv (k) | Cv (J/(g K)) |
| --- | --- | --- | --- | --- | --- |
| 0 | 51.77 | 51.77 | 0.0000 | 0.0000 | 0.0000 |
| 30 | 51.58 | 52.18 | 0.2329 | 0.4557 | 0.0949 |
| 40 | 51.31 | 52.68 | 0.3967 | 0.6925 | 0.1442 |
| 50 | 50.90 | 53.37 | 0.5749 | 0.9088 | 0.1893 |
| 75 | 49.17 | 55.81 | 1.0273 | 1.3215 | 0.2752 |
| 100 | 46.49 | 58.97 | 1.4477 | 1.5970 | 0.3326 |
| 125 | 42.96 | 62.63 | 1.8264 | 1.7954 | 0.3739 |
| 150 | 38.65 | 66.67 | 2.1678 | 1.9485 | 0.4058 |
| 200 | 27.99 | 75.59 | 2.7617 | 2.1778 | 0.4535 |
| 250 | 14.98 | 85.35 | 3.2666 | 2.3459 | 0.4885 |
| 300 | −0.06 | 95.75 | 3.7061 | 2.4737 | 0.5151 |
| 350 | −16.88 | 106.63 | 4.0951 | 2.5714 | 0.5355 |
| 400 | −35.29 | 117.87 | 4.4436 | 2.6467 | 0.5512 |
| 450 | −55.13 | 129.41 | 4.7588 | 2.7052 | 0.5634 |
| 500 | −76.26 | 141.17 | 5.0463 | 2.7511 | 0.5729 |
| 600 | −121.99 | 165.18 | 5.5542 | 2.8167 | 0.5866 |
| 700 | −171.79 | 189.65 | 5.9918 | 2.8600 | 0.5956 |
| 800 | −225.11 | 214.43 | 6.3758 | 2.8897 | 0.6018 |
| 900 | −281.55 | 239.43 | 6.7174 | 2.9109 | 0.6062 |
| 1000 | −340.78 | 264.58 | 7.0250 | 2.9265 | 0.6095 |

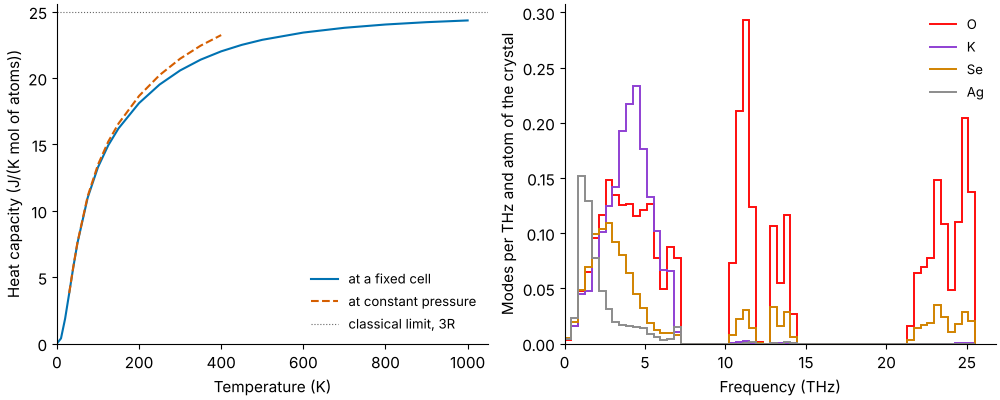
The lattice's heat capacity in S699 (left), and the density of the phonons from which it comes, divided among the elements by their shares of each mode's kinetic energy (right). The curve at constant pressure ends before the strain from warming passes 1.7% in the mean or 3% in one direction.

#### Stiffness

The cell was strained by ±0.6% in each of the six Voigt directions, with shears as engineering strains, and its atoms were relaxed each time. x, y and z are the Cartesian axes in which the conventional cell's unit vectors are a = (1.000, 0.009, −0.007), b = (0.010, 1.000, 0.004), c = (−0.015, 0.004, 1.000). Stresses are in GPa, and positive in tension.

| Strain | xx | yy | zz | yz | xz | xy | Energy (meV/atom) | Largest shift (Å) |
| --- | --- | --- | --- | --- | --- | --- | --- | --- |
| +xx | 0.182 | 0.101 | 0.052 | 0.001 | −0.004 | 0.004 | 0.060 | 0.046 |
| −xx | −0.203 | −0.109 | −0.056 | 0.000 | 0.007 | −0.004 | 0.065 | 0.043 |
| +yy | 0.103 | 0.329 | 0.157 | −0.015 | −0.033 | 0.039 | 0.108 | 0.030 |
| −yy | −0.107 | −0.337 | −0.163 | 0.015 | 0.035 | −0.039 | 0.110 | 0.030 |
| +zz | 0.053 | 0.155 | 0.348 | −0.001 | −0.011 | 0.001 | 0.114 | 0.040 |
| −zz | −0.055 | −0.166 | −0.361 | 0.002 | 0.014 | −0.001 | 0.118 | 0.043 |
| +yz | 0.000 | −0.016 | −0.003 | 0.087 | −0.005 | −0.025 | 0.028 | 0.012 |
| −yz | −0.002 | 0.014 | 0.000 | −0.087 | 0.006 | 0.025 | 0.028 | 0.013 |
| +xz | −0.007 | −0.035 | −0.013 | −0.005 | 0.063 | 0.004 | 0.020 | 0.010 |
| −xz | 0.005 | 0.034 | 0.012 | 0.005 | −0.063 | −0.005 | 0.020 | 0.010 |
| +xy | 0.004 | 0.038 | 0.001 | −0.025 | 0.005 | 0.045 | 0.014 | 0.010 |
| −xy | −0.005 | −0.040 | −0.002 | 0.025 | −0.005 | −0.045 | 0.015 | 0.010 |

Each column of the stiffness is the difference between two such stresses over 0.012. So C₁₁ = (0.182 − (−0.203))/0.012 = 32.1 GPa. Making the matrix symmetric and giving it the relaxed structure's symmetry changes no entry by more than 0.1 GPa.

| C (GPa) | xx | yy | zz | yz | xz | xy |
| --- | --- | --- | --- | --- | --- | --- |
| xx | 32.1 | 17.5 | 9.0 | 0.1 | −1.0 | 0.6 |
| yy | 17.5 | 55.5 | 26.7 | −2.5 | −5.7 | 6.5 |
| zz | 9.0 | 26.7 | 59.0 | −0.2 | −2.1 | 0.3 |
| yz | 0.1 | −2.5 | −0.2 | 14.5 | −0.9 | −4.2 |
| xz | −1.0 | −5.7 | −2.1 | −0.9 | 10.5 | 0.8 |
| xy | 0.6 | 6.5 | 0.3 | −4.2 | 0.8 | 7.6 |

Its least eigenvalue is 4.6 GPa, so it resists every strain. Its inverse is the compliance S, and one over the sum of S's upper left nine entries is the static bulk modulus under even pressure, 23.6 GPa.

#### Grüneisen parameters

The force constants were calculated again in each of the twelve strained cells. A mode with eigenvector e and angular frequency ω then has γᵢ = −⟨e|∂D/∂εᵢ|e⟩/(2ω²) = −∂ln ω/∂εᵢ, where D is the dynamical matrix, and its volume parameter is the mean of γ along x, y and z. The optical modes at Γ are these. Modes within 0.005 THz share their mean. No separate long-range electric term is added to the phonons, so the splitting of longitudinal from transverse optical modes is missing at Γ and rough near it.

| Mode | THz | Mostly | γ xx | γ yy | γ zz | γ volume |
| --- | --- | --- | --- | --- | --- | --- |
| 4 | 0.98 | Ag 49% | 3.11 | 6.87 | 7.50 | 5.83 |
| 5 | 1.17 | Ag 69% | 4.70 | 2.53 | 3.70 | 3.64 |
| 6 | 1.28 | O 34% | 2.92 | 7.02 | 6.72 | 5.55 |
| 7 | 1.40 | Ag 39% | 1.71 | 2.85 | 2.18 | 2.24 |
| 8 | 1.47 | Se 39% | 2.66 | 2.36 | 1.83 | 2.28 |
| 9 | 1.69 | Ag 31% | 0.96 | 0.56 | 1.03 | 0.85 |
| 10 | 1.76 | Ag 54% | 1.31 | 2.23 | 0.32 | 1.29 |
| 11 | 1.89 | Ag 33% | 0.25 | 2.44 | 1.77 | 1.48 |
| 12 | 2.12 | O 37% | 0.56 | 1.96 | 1.81 | 1.44 |
| 13 | 2.23 | Se 31% | 1.97 | 2.02 | 1.54 | 1.84 |
| 14 | 2.39 | Se 43% | 1.04 | 1.64 | 0.42 | 1.03 |
| 15 | 2.50 | K 34% | 1.56 | 0.47 | 1.22 | 1.08 |
| 16 | 2.65 | O 64% | 0.74 | 4.24 | 2.91 | 2.63 |
| 17 | 2.70 | O 48% | 1.39 | 2.83 | 1.84 | 2.02 |
| 18 | 2.77 | Se 41% | 0.97 | 1.33 | 0.93 | 1.07 |
| 19 | 2.95 | O 40% | 1.25 | 1.12 | 0.50 | 0.96 |
| 20 | 3.02 | K 40% | 2.17 | 1.79 | 0.81 | 1.59 |
| 21 | 3.08 | K 50% | 0.61 | 2.37 | 0.91 | 1.30 |
| 22 | 3.14 | O 51% | 0.53 | 2.18 | 0.60 | 1.10 |
| 23 | 3.44 | K 56% | 2.62 | 0.85 | 1.22 | 1.56 |
| 24 | 3.54 | K 44% | 1.21 | 2.20 | 1.17 | 1.53 |
| 25 | 3.55 | K 33% | 0.61 | 2.98 | 1.63 | 1.74 |
| 26 | 3.61 | K 66% | 0.63 | 3.91 | 1.82 | 2.12 |
| 27 | 3.84 | K 43% | 1.36 | 1.56 | 0.86 | 1.26 |
| 28 | 3.94 | K 56% | 0.73 | 0.58 | 0.16 | 0.49 |
| 29 | 3.97 | K 59% | 2.25 | 0.93 | 1.84 | 1.67 |
| 30 | 4.08 | K 44% | 1.11 | 1.78 | 0.99 | 1.30 |
| 31 | 4.15 | O 38% | 1.75 | 2.13 | 1.23 | 1.71 |
| 32 | 4.28 | K 71% | 1.01 | 2.67 | 1.15 | 1.61 |
| 33 | 4.33 | O 50% | 1.69 | 1.84 | 2.02 | 1.85 |
| 34 | 4.42 | K 60% | 0.72 | 1.08 | 0.96 | 0.92 |
| 35 | 4.48 | K 75% | 0.79 | 1.72 | 1.17 | 1.23 |
| 36 | 4.65 | O 45% | −0.55 | 0.48 | −0.19 | −0.09 |
| 37 | 4.75 | K 48% | 2.03 | 1.90 | 0.73 | 1.55 |
| 38 | 4.77 | K 64% | 0.97 | 1.32 | 2.20 | 1.50 |
| 39 | 5.00 | O 48% | 0.50 | 2.28 | 0.78 | 1.18 |
| 40 | 5.09 | K 61% | 1.47 | 2.04 | 3.64 | 2.38 |
| 41 | 5.21 | O 50% | 1.35 | 2.34 | 1.71 | 1.80 |
| 42 | 5.56 | K 59% | 1.78 | 1.57 | 1.07 | 1.47 |
| 43 | 5.63 | O 51% | 1.42 | 2.98 | 1.34 | 1.91 |
| 44 | 5.82 | K 52% | 0.73 | 1.73 | 0.45 | 0.97 |
| 45 | 5.88 | K 81% | 0.66 | 0.81 | 3.27 | 1.58 |
| 46 | 6.30 | O 77% | 0.11 | 1.28 | 0.22 | 0.54 |
| 47 | 6.57 | K 52% | 0.48 | 2.47 | 0.93 | 1.29 |
| 48 | 6.91 | O 70% | −0.85 | 1.58 | −0.74 | 0.00 |
| 49 | 10.65 | O 90% | 0.23 | 0.72 | 0.26 | 0.40 |
| 50 | 10.80 | O 90% | 0.28 | 0.56 | 0.41 | 0.42 |
| 51 | 10.96 | O 89% | −0.07 | 0.36 | 0.26 | 0.18 |
| 52 | 11.05 | O 91% | 0.22 | 0.67 | 0.68 | 0.52 |
| 53 | 11.18 | O 90% | 0.03 | 0.56 | 0.11 | 0.23 |
| 54 | 11.26 | O 89% | 0.39 | 0.95 | 0.45 | 0.60 |
| 55 | 11.35 | O 90% | 0.12 | 0.64 | 0.43 | 0.40 |
| 56 | 11.74 | O 87% | 0.07 | 0.55 | 0.35 | 0.32 |
| 57 | 12.98 | O 74% | 0.06 | 0.46 | 0.23 | 0.25 |
| 58 | 13.13 | O 76% | −0.02 | 0.36 | 0.16 | 0.17 |
| 59 | 13.81 | O 79% | −0.31 | 0.59 | −0.20 | 0.02 |
| 60 | 13.96 | O 80% | −0.08 | 0.50 | 0.04 | 0.15 |
| 61 | 21.61 | O 82% | 0.35 | 0.07 | 0.48 | 0.30 |
| 62 | 22.17 | O 81% | 0.35 | 0.42 | 0.54 | 0.43 |
| 63 | 22.28 | O 79% | 0.06 | 0.32 | 0.43 | 0.27 |
| 64 | 22.94 | O 80% | 0.07 | 0.21 | 0.26 | 0.18 |
| 65 | 23.01 | O 80% | 0.07 | 0.31 | 0.24 | 0.21 |
| 66 | 23.33 | O 81% | −0.03 | 0.24 | 0.19 | 0.14 |
| 67 | 23.75 | O 81% | −0.04 | 0.20 | 0.27 | 0.14 |
| 68 | 24.65 | O 89% | 0.17 | 0.35 | 0.26 | 0.26 |
| 69 | 24.81 | O 89% | 0.16 | 0.16 | 0.41 | 0.24 |
| 70 | 25.03 | O 88% | 0.10 | 0.19 | 0.33 | 0.20 |
| 71 | 25.10 | O 86% | 0.13 | 0.29 | 0.22 | 0.21 |
| 72 | 25.50 | O 86% | 0.03 | 0.07 | 0.33 | 0.14 |

Over the whole mesh, with the branches numbered by frequency at each wave vector:

| Branch | Range (THz) | Mean γ | Its standard deviation | Heat capacity at 300 K (k) | Mostly |
| --- | --- | --- | --- | --- | --- |
| 1 | 0.43i to 1.01 | 4.56 | 5.73 | 0.932 | Ag 37% |
| 2 | 0.19 to 1.21 | 4.61 | 3.46 | 0.998 | Ag 47% |
| 3 | 0.37 to 1.33 | 3.18 | 2.71 | 0.997 | Ag 52% |
| 4 | 0.94 to 1.48 | 2.34 | 1.87 | 0.997 | Ag 49% |
| 5 | 1.04 to 1.62 | 2.55 | 1.63 | 0.996 | Ag 46% |
| 6 | 1.18 to 1.72 | 1.84 | 1.28 | 0.995 | Ag 46% |
| 7 | 1.36 to 1.83 | 1.51 | 0.87 | 0.995 | Ag 36% |
| 8 | 1.47 to 1.96 | 1.42 | 0.48 | 0.994 | Se 29% |
| 9 | 1.63 to 2.07 | 1.45 | 0.44 | 0.992 | Se 29% |
| 10 | 1.74 to 2.17 | 1.45 | 0.34 | 0.991 | Se 29% |
| 11 | 1.90 to 2.25 | 1.42 | 0.39 | 0.991 | O 29% |
| 12 | 2.04 to 2.41 | 1.30 | 0.34 | 0.990 | O 30% |
| 13 | 2.16 to 2.48 | 1.26 | 0.28 | 0.988 | O 32% |
| 14 | 2.24 to 2.58 | 1.18 | 0.31 | 0.987 | O 32% |
| 15 | 2.39 to 2.67 | 1.14 | 0.29 | 0.986 | O 33% |
| 16 | 2.54 to 2.81 | 1.29 | 0.39 | 0.985 | O 35% |
| 17 | 2.64 to 2.91 | 1.53 | 0.57 | 0.984 | O 37% |
| 18 | 2.70 to 3.00 | 1.46 | 0.39 | 0.983 | O 34% |
| 19 | 2.82 to 3.12 | 1.50 | 0.34 | 0.982 | O 38% |
| 20 | 2.91 to 3.21 | 1.38 | 0.25 | 0.980 | O 38% |
| 21 | 2.99 to 3.30 | 1.31 | 0.23 | 0.979 | K 37% |
| 22 | 3.07 to 3.36 | 1.40 | 0.28 | 0.978 | K 38% |
| 23 | 3.25 to 3.48 | 1.49 | 0.24 | 0.976 | K 40% |
| 24 | 3.40 to 3.59 | 1.49 | 0.29 | 0.974 | K 44% |
| 25 | 3.49 to 3.73 | 1.47 | 0.33 | 0.973 | K 46% |
| 26 | 3.57 to 3.78 | 1.47 | 0.33 | 0.971 | K 48% |
| 27 | 3.66 to 3.90 | 1.61 | 0.30 | 0.970 | K 52% |
| 28 | 3.76 to 4.01 | 1.50 | 0.30 | 0.968 | K 50% |
| 29 | 3.82 to 4.13 | 1.53 | 0.31 | 0.967 | K 51% |
| 30 | 3.96 to 4.18 | 1.40 | 0.32 | 0.965 | K 49% |
| 31 | 4.09 to 4.25 | 1.49 | 0.31 | 0.964 | K 53% |
| 32 | 4.19 to 4.41 | 1.34 | 0.31 | 0.962 | K 54% |
| 33 | 4.27 to 4.45 | 1.21 | 0.34 | 0.960 | K 56% |
| 34 | 4.39 to 4.61 | 1.05 | 0.51 | 0.958 | K 56% |
| 35 | 4.47 to 4.69 | 0.93 | 0.44 | 0.956 | K 62% |
| 36 | 4.55 to 4.78 | 1.22 | 0.54 | 0.954 | K 57% |
| 37 | 4.68 to 4.89 | 1.33 | 0.40 | 0.953 | K 52% |
| 38 | 4.78 to 5.04 | 1.54 | 0.39 | 0.949 | K 50% |
| 39 | 5.00 to 5.16 | 1.64 | 0.44 | 0.947 | K 49% |
| 40 | 5.09 to 5.32 | 1.69 | 0.34 | 0.944 | K 47% |
| 41 | 5.22 to 5.44 | 1.58 | 0.25 | 0.942 | O 47% |
| 42 | 5.34 to 5.58 | 1.48 | 0.16 | 0.939 | K 50% |
| 43 | 5.55 to 5.76 | 1.32 | 0.23 | 0.935 | K 48% |
| 44 | 5.71 to 6.03 | 1.26 | 0.13 | 0.929 | K 56% |
| 45 | 5.89 to 6.19 | 1.22 | 0.15 | 0.925 | K 56% |
| 46 | 6.29 to 6.73 | 1.12 | 0.36 | 0.913 | O 54% |
| 47 | 6.58 to 6.88 | 0.89 | 0.33 | 0.909 | O 55% |
| 48 | 6.92 to 7.16 | 0.15 | 0.08 | 0.901 | O 70% |
| 49 | 10.50 to 10.68 | 0.40 | 0.01 | 0.792 | O 90% |
| 50 | 10.71 to 10.91 | 0.46 | 0.08 | 0.785 | O 89% |
| 51 | 10.89 to 10.98 | 0.41 | 0.06 | 0.780 | O 91% |
| 52 | 10.99 to 11.18 | 0.43 | 0.08 | 0.774 | O 91% |
| 53 | 11.11 to 11.33 | 0.32 | 0.09 | 0.770 | O 90% |
| 54 | 11.23 to 11.48 | 0.51 | 0.06 | 0.766 | O 89% |
| 55 | 11.27 to 11.65 | 0.23 | 0.08 | 0.761 | O 89% |
| 56 | 11.74 to 11.92 | 0.34 | 0.02 | 0.748 | O 88% |
| 57 | 12.94 to 13.30 | 0.24 | 0.02 | 0.703 | O 76% |
| 58 | 13.09 to 13.44 | 0.19 | 0.02 | 0.699 | O 76% |
| 59 | 13.53 to 13.99 | 0.08 | 0.02 | 0.679 | O 79% |
| 60 | 13.93 to 14.20 | 0.08 | 0.05 | 0.668 | O 79% |
| 61 | 21.62 to 22.06 | 0.30 | 0.01 | 0.394 | O 82% |
| 62 | 22.19 to 22.68 | 0.34 | 0.05 | 0.375 | O 81% |
| 63 | 22.28 to 23.10 | 0.25 | 0.03 | 0.368 | O 80% |
| 64 | 22.93 to 23.36 | 0.19 | 0.03 | 0.356 | O 81% |
| 65 | 23.03 to 23.58 | 0.18 | 0.02 | 0.350 | O 81% |
| 66 | 23.33 to 23.84 | 0.16 | 0.02 | 0.343 | O 82% |
| 67 | 23.72 to 24.57 | 0.24 | 0.04 | 0.328 | O 83% |
| 68 | 24.38 to 24.69 | 0.23 | 0.03 | 0.315 | O 87% |
| 69 | 24.65 to 24.92 | 0.23 | 0.02 | 0.310 | O 87% |
| 70 | 24.87 to 25.07 | 0.23 | 0.01 | 0.305 | O 88% |
| 71 | 24.97 to 25.31 | 0.22 | 0.02 | 0.301 | O 86% |
| 72 | 25.33 to 25.52 | 0.11 | 0.02 | 0.293 | O 88% |

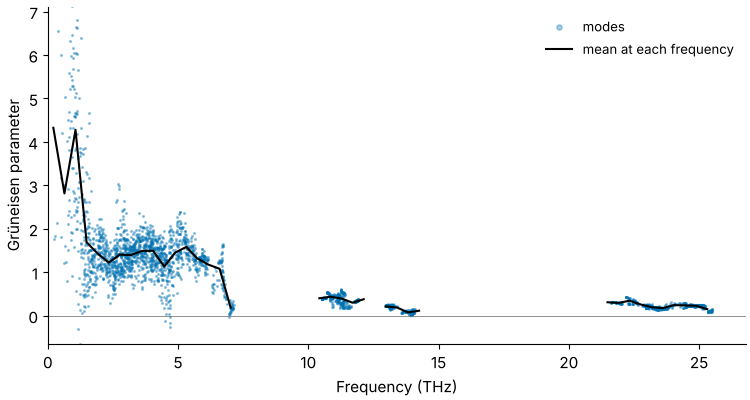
The volume Grüneisen parameters of 2,500 modes of S699 picked at random from the mesh, of which 29 lie outside the plot. A positive one softens as the crystal swells. Modes with a negative one hold 0.8% of the heat capacity at 300 K.

#### Expansion to first order

Warming at a fixed cell builds up a thermal pressure, positive in compression, whose slope with temperature is Σ c·γᵢ/V over the modes, where c is a mode's heat capacity. Letting the cell yield turns that into α = S·Σ c·γ/V. At 300 K, Cv = 2.4737 k per atom and V = 17.517 Å³ per atom, so Cv/V = 1.9496 MPa/K.

| Direction | γ, weighted by heat capacity | Thermal pressure's slope (MPa/K) | α (10⁻⁶/K) |
| --- | --- | --- | --- |
| xx | 1.059 | 2.065 | 33.14 |
| yy | 1.755 | 3.423 | 57.92 |
| zz | 1.090 | 2.125 | 5.61 |
| yz | −0.050 | −0.097 | −15.92 |
| xz | −0.116 | −0.226 | 18.14 |
| xy | −0.023 | −0.045 | −69.86 |

The first three add up to a volume coefficient of 96.7×10⁻⁶/K, and the shears are engineering strains. The tensor's principal values are 2.6, 9.8, 84.3×10⁻⁶/K. Zero-point motion alone swells the static cell by 0.93% in volume. The heat capacity at constant pressure adds T·V·α·C·α, which is 0.1063 k per atom at 300 K.

| T (K) | γ = αBV/Cv | α along a (10⁻⁶/K) | along b | along c | α volume | Volume over the static one (%) | Cp (J/(K mol of atoms)) |
| --- | --- | --- | --- | --- | --- | --- | --- |
| 30 | 2.101 | 14.97 | 15.33 | 0.96 | 31.96 | 0.965 | 3.799 |
| 40 | 1.866 | 19.12 | 21.83 | 1.26 | 43.13 | 1.003 | 5.782 |
| 50 | 1.737 | 22.33 | 27.56 | 1.69 | 52.69 | 1.051 | 7.601 |
| 75 | 1.574 | 27.31 | 37.92 | 2.77 | 69.43 | 1.205 | 11.100 |
| 100 | 1.482 | 29.69 | 44.20 | 3.50 | 79.00 | 1.392 | 13.472 |
| 125 | 1.414 | 30.86 | 48.21 | 3.95 | 84.73 | 1.597 | 15.207 |
| 150 | 1.359 | 31.47 | 50.91 | 4.25 | 88.40 | 1.814 | 16.566 |
| 200 | 1.276 | 32.02 | 54.20 | 4.67 | 92.72 | 2.268 | 18.646 |
| 250 | 1.215 | 32.26 | 56.03 | 5.00 | 95.14 | 2.738 | 20.217 |
| 300 | 1.171 | 32.39 | 57.15 | 5.28 | 96.68 | 3.218 | 21.451 |
| 350 | 1.139 | 32.48 | 57.87 | 5.51 | 97.73 | 3.704 | 22.434 |
| 400 | 1.115 | 32.54 | 58.37 | 5.69 | 98.47 | 4.195 | 23.230 |

Under 30 K the mesh is too coarse for the few modes that count. By 450 K the strain from warming has passed 1.7% in the mean or 3% in one direction, and a theory of first order gives no value.

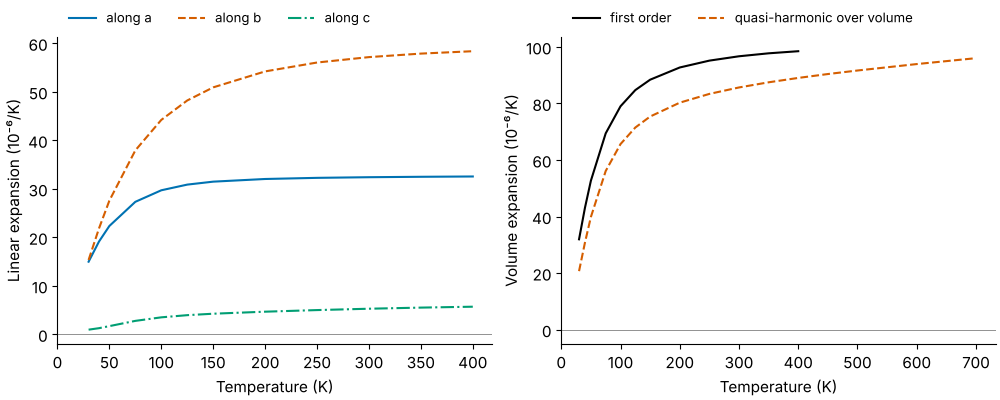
The coefficients of thermal expansion of S699, along the conventional cell's axes to first order (left) and of its volume (right). The first-order curves end before the strain from warming passes 1.7% in the mean or 3% in one direction. The quasi-harmonic curve ends where its least free energy leaves the volumes in the fit, or at 1,000 K.

#### The quasi-harmonic approximation over volume

At each of these volumes the cell's shape and the atoms were relaxed in the static potential, and the phonons were calculated again. Energies are in meV per atom, the static one being measured from the static minimum.

| Change (%) | Volume (Å³/atom) | Static energy | Static pressure (GPa) | Lowest mode (THz) | Mean (THz) | Phonons' free energy at 0 K | 300 K | 600 K | 900 K | In the fit |
| --- | --- | --- | --- | --- | --- | --- | --- | --- | --- | --- |
| −3.5 | 16.904 | 1.72 | 0.944 | 0.56i | 8.482 | 52.62 | 2.55 | −117.03 | −274.21 | yes |
| −2.0 | 17.167 | 0.55 | 0.510 | 0.46i | 8.421 | 52.24 | 1.38 | −119.26 | −277.49 | yes |
| −1.0 | 17.342 | 0.13 | 0.247 | 0.42i | 8.385 | 52.02 | 0.71 | −120.52 | −279.38 | yes |
| 0.0 | 17.517 | 0.00 | 0.000 | 0.43i | 8.345 | 51.77 | −0.06 | −121.99 | −281.55 | yes |
| 1.0 | 17.693 | 0.12 | −0.227 | 0.45i | 8.311 | 51.56 | −0.70 | −123.20 | −283.34 | yes |
| 2.0 | 17.868 | 0.49 | −0.442 | 0.46i | 8.275 | 51.34 | −1.41 | −124.56 | −285.35 | yes |
| 3.5 | 18.130 | 1.48 | −0.750 | 0.48i | 8.221 | 51.00 | −2.48 | −126.60 | −288.38 | yes |
| 5.0 | 18.393 | 2.94 | −1.033 | 0.49i | 8.169 | 50.68 | −3.47 | −128.47 | −291.15 | yes |
| 7.0 | 18.744 | 5.58 | −1.377 | 0.52i | 8.101 | 50.26 | −4.81 | −131.03 | −294.95 | yes |
| 9.5 | 19.182 | 9.87 | −1.742 | 0.62i | 8.024 | 49.78 | −6.41 | −134.05 | −299.41 | no |

Modes that are imaginary or under 0.1 THz are left out of the sums, and take their entropy with them. So the fit uses the longest run of volumes round the static one in which a real lowest mode keeps a third of its frequency, the share that is left out changes by under 0.05%, the cell relaxed, and the results lie on smooth curves.

The static energy is fitted by a third-order Birch–Murnaghan curve, which gives the calculated pressures within 0.02 GPa, and the phonons' free energy by a parabola, which misses it at 300 K by at most 0.043 meV per atom. Their sum F is least at the equilibrium volume. There B = V·∂²F/∂V², α = (∂s/∂V)/B with s the entropy, and Cp = Cv + T·V·B·α².

| T (K) | Volume (Å³/atom) | B (GPa) | α volume (10⁻⁶/K) | The same to first order | Cp (J/(K mol of atoms)) |
| --- | --- | --- | --- | --- | --- |
| 0 | 17.6773 | 23.1 | 0.0 | 0.0 | 0.000 |
| 50 | 17.6920 | 23.1 | 39.9 | 52.7 | 7.672 |
| 75 | 17.7136 | 23.0 | 56.1 | 69.4 | 11.141 |
| 100 | 17.7407 | 22.8 | 65.6 | 79.0 | 13.469 |
| 125 | 17.7711 | 22.7 | 71.5 | 84.7 | 15.158 |
| 150 | 17.8037 | 22.5 | 75.4 | 88.4 | 16.474 |
| 200 | 17.8736 | 22.2 | 80.3 | 92.7 | 18.473 |
| 250 | 17.9467 | 21.9 | 83.4 | 95.1 | 19.969 |
| 300 | 18.0230 | 21.6 | 85.7 | 96.7 | 21.132 |
| 350 | 18.1012 | 21.3 | 87.5 | 97.7 | 22.047 |
| 400 | 18.1812 | 21.0 | 89.0 | 98.5 | 22.776 |
| 450 | 18.2631 | 20.7 | 90.4 | none | 23.367 |
| 500 | 18.3463 | 20.3 | 91.6 | none | 23.854 |
| 600 | 18.5174 | 19.7 | 93.9 | none | 24.616 |
| 700 | 18.6939 | 19.1 | 96.0 | none | 25.196 |

By 800 K the least free energy has left the volumes in the fit, and no value is given.

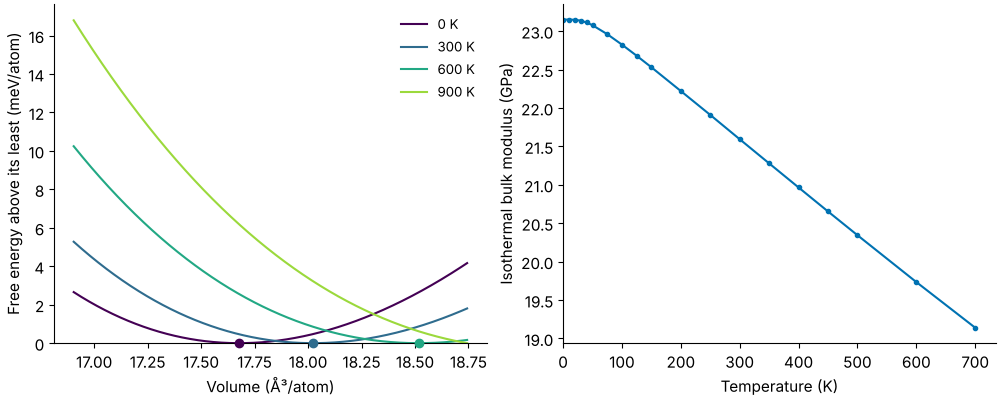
The fitted quasi-harmonic free energy of S699 against volume, each curve measured from its own lowest value, with a dot on each minimum that lies inside the range (left). The bulk modulus is the curvature at the minimum (right).

#### Error bars

The first-order calculation was repeated with a supercell of 144 atoms, a mesh of 8×8×4 and strains of ±1.0%. Its lowest mode is 0.33i THz. At 300 K the two runs give the following.

| Run | α along a (10⁻⁶/K) | along b | along c | α volume | γ = αBV/Cv | Static B (GPa) | Cp (J/(K mol of atoms)) | Entropy (J/(K mol of atoms)) |
| --- | --- | --- | --- | --- | --- | --- | --- | --- |
| Main | 32.39 | 57.15 | 5.28 | 96.68 | 1.17 | 23.61 | 21.45 | 30.81 |
| Repeated | 25.89 | 62.36 | 5.90 | 96.03 | 1.17 | 23.77 | 21.51 | 30.97 |

The fit over volume was repeated without an outer volume.

| Fit | B (GPa) | α volume (10⁻⁶/K) |
| --- | --- | --- |
| All volumes | 21.59 | 85.65 |
| Without the smallest | 21.32 | 86.64 |
| Without the largest | 21.57 | 85.39 |

| Value | Source | Arithmetic | Change |
| --- | --- | --- | --- |
| Volume expansion, first order (10⁻⁶/K) | supercell, mesh and strain | 96.03 − 96.68 | −0.65 |
| Volume expansion, first order (10⁻⁶/K) | the two theories | 85.65 − 96.68 | −11.03 |
| Volume expansion, quasi-harmonic over volume (10⁻⁶/K) | the two theories | 96.68 − 85.65 | 11.03 |
| Volume expansion, quasi-harmonic over volume (10⁻⁶/K) | the fit's range | 86.64 − 85.65 | 0.99 |
| Grüneisen parameter, αBV/Cv | supercell, mesh and strain | 1.17 − 1.17 | 0.00 |
| Grüneisen parameter, αBV/Cv | the two theories | −11.03 × 0.0121, which is BV/Cv in 10⁶ K | −0.13 |
| Cp (J/(K mol of atoms)) | supercell, mesh and strain | 21.51 − 21.45 | 0.06 |
| Cp (J/(K mol of atoms)) | the expansion's bar | 2 × 11.05/96.68 × 0.88, which is Cp − Cv | 0.20 |
| Vibrational entropy (J/(K mol of atoms)) | supercell, mesh and strain | 30.97 − 30.81 | 0.16 |
| Static bulk modulus (GPa) | supercell, mesh and strain | 23.77 − 23.61 | 0.16 |
| Bulk modulus, quasi-harmonic over volume (GPa) | the fit's range | 21.32 − 21.59 | −0.27 |

A value's bar is the root of the sum of the squares of its changes, and at least one in the last place that is printed.

### The polymorph's values

| At 300 K | Value | Error bar | The bar covers |
| --- | --- | --- | --- |
| Volume expansion, first order (10⁻⁶/K) | 96.7 | ±11.0 | supercell, mesh and strain; the two theories |
| Volume expansion, quasi-harmonic over volume (10⁻⁶/K) | 85.7 | ±11.1 | the two theories; the fit's range |
| Grüneisen parameter, αBV/Cv | 1.17 | ±0.13 | supercell, mesh and strain; the two theories |
| Cp (J/(K mol of atoms)) | 21.45 | ±0.21 | supercell, mesh and strain; the expansion's bar |
| Vibrational entropy (J/(K mol of atoms)) | 30.81 | ±0.16 | supercell, mesh and strain |
| Static bulk modulus (GPa) | 23.6 | ±0.2 | supercell, mesh and strain |
| Bulk modulus, quasi-harmonic over volume (GPa) | 21.6 | ±0.3 | the fit's range |
| Cp (J/(g K)) | 0.537 | ±0.005 | supercell, mesh and strain; the expansion's bar |
| Debye temperature of the hot limit, from the mean square frequency (K) | 704 | not calculated | nothing |

The linear expansion of S699 at 300 K, to first order and in 10⁻⁶/K, is:

| Run | Along a | Along b | Along c | Least principal value | Middle | Greatest |
| --- | --- | --- | --- | --- | --- | --- |
| Main | 32.4 | 57.1 | 5.3 | 2.6 | 9.8 | 84.3 |
| Repeated with other settings | 25.9 | 62.4 | 5.9 | 0.7 | 9.3 | 86.0 |

As a test, six supercells were drawn from the harmonic phonons' own distribution of displacements, with zero-point motion. This is the rms force that the harmonic constants miss in them, as a share of the whole, at the first of 100, 300 and 600 K where it passes 40%. A large share need not shift an element's mean frequency much.

| T (K) | All atoms of S699 | O | K | Se | Ag |
| --- | --- | --- | --- | --- | --- |
| 300 | 46% | 49% | 55% | 39% | 60% |

No bar covers anharmonicity beyond the quasi-harmonic level or the functional's error. For these phonons DFT's structure of S699 was relaxed afresh in the learned potential, which changed it by 1.5% in volume and up to 1.09 Å in an atom's place. The phonons are those of the result, which can differ from the search's structure too. In the learned potential S699 doesn't keep DFT's structure (P2/m). Relaxed and then shaken, it falls by a further 7.5 meV per atom to a distorted one (P1), and its phonons are those of that structure. With the force constants interpolated between the supercell's own wave vectors, S699 has imaginary modes down to 0.48i THz, which are left out of any sum that meets them. At q = (−2/7, 0, −1/7) in the conventional cell's reciprocal axes, interpolation gives 0.48i THz, and a supercell that holds that wave vector gives 0.53 THz. So that mode is an artefact of the interpolation. False softness tends to overstate the atoms' thermal motion, and makes other values that hang on the lowest modes less sure. In S699 46% of the rms force at 300 K isn't harmonic, so its values at that temperature and above are rough. No separate long-range electric term is added to the phonons, so the splitting of longitudinal from transverse optical modes is missing at Γ and rough near it. Values above room temperature assume that the phase survives.

## Thermal conductivity of the lattice of polymorph S699

The phonons here are calculated in the learned interatomic potential that was used for the structure search.

Phonons carry heat in two ways. Each mode travels as a particle until it is scattered, which gives κ = Σ c·v·v·τ/V from its heat capacity c, group velocity v and lifetime τ. Where branches lie closer together than their widths, heat also passes between them like a wave. That second part, the coherence, comes from the terms of the Green–Kubo formula that join two different branches at one wave vector, each weighted by a Lorentzian of their difference in frequency with the sum of their widths. It is negligible in simple crystals, but its share grows with temperature, and it can dominate in large or soft cells. Both need the modes' widths, and so the cubic part of the energy.

### Polymorph S699

The structure (24 atoms in the primitive cell) is at rest in the potential, and its harmonic constants come from a supercell of 336 atoms.

#### How anharmonic it is

Six supercells were drawn at each temperature from the harmonic phonons' own distribution of displacements, with zero-point motion and without modes under 0.3 THz. The measure is the rms of the force that the harmonic constants miss, over the rms of the whole force. Perturbation theory is taken here to be rough where that passes 0.4.

| T (K) | All atoms | O | K | Se | Ag |
| --- | --- | --- | --- | --- | --- |
| 100 | 0.220 | 0.229 | 0.261 | 0.207 | 0.320 |
| 300 | 0.462 | 0.493 | 0.548 | 0.394 | 0.596 |
| 600 | 0.611 | 0.657 | 0.595 | 0.509 | 0.758 |

#### Third-order force constants

Each atom of the primitive cell was moved by ±0.03 Å along each axis, together with each atom within 5.91 Å of it, in a supercell of 120 atoms. That took 43,560 supercells. From the force F on a third atom, Φ = −[F(+,+) − F(+,−) − F(−,+) + F(−,−)]/(4h²), where h is the step. The constants were kept for the 32,544 ordered sets of three atoms, the first in the primitive cell, that all lie within that range of one another. They should not depend on the order of the three, and averaging over the orders changed them by 0.36%. They should also sum to zero over any one atom, since moving the whole crystal costs nothing. The cut-off breaks that rule slightly, and restoring it changed them by 0.28%.

#### Widths

A mode decays into two others, or merges with one, at a rate given by the golden rule, and its width is that rate over 2π. The sum runs over a mesh of 224 wave vectors, of which 114 are distinct, with tetrahedra for the conservation of energy. Natural isotopes add a width that doesn't depend on temperature. Widths here are full widths in THz, and a lifetime is τ = 1/(2π × width). These are the optical modes at Γ. The rule fails for a mode that is wider than its frequency, and overstates the isotopes' width in a flat branch. No separate long-range electric term is added to the phonons, so the splitting of longitudinal from transverse optical modes is missing at Γ and rough near it.

| Mode | THz | Width at 100 K | 300 K | 600 K | From isotopes | Lifetime at 300 K (ps) |
| --- | --- | --- | --- | --- | --- | --- |
| 4 | 0.98 | 0.1050 | 0.3363 | 0.6772 | 0.0001 | 0.473 |
| 5 | 1.17 | 0.0775 | 0.2452 | 0.4934 | 0.0002 | 0.649 |
| 6 | 1.28 | 0.1548 | 0.4922 | 0.9904 | 0.0001 | 0.323 |
| 7 | 1.40 | 0.1058 | 0.3394 | 0.6838 | 0.0001 | 0.469 |
| 8 | 1.47 | 0.0766 | 0.2533 | 0.5119 | 0.0002 | 0.628 |
| 9 | 1.69 | 0.0897 | 0.2857 | 0.5752 | 0.0002 | 0.557 |
| 10 | 1.76 | 0.0948 | 0.3170 | 0.6414 | 0.0001 | 0.502 |
| 11 | 1.89 | 0.1210 | 0.3834 | 0.7720 | 0.0002 | 0.415 |
| 12 | 2.12 | 0.1193 | 0.3821 | 0.7700 | 0.0005 | 0.416 |
| 13 | 2.23 | 0.0795 | 0.2575 | 0.5198 | 0.0005 | 0.617 |
| 14 | 2.39 | 0.0975 | 0.3039 | 0.6108 | 0.0006 | 0.523 |
| 15 | 2.50 | 0.0590 | 0.1931 | 0.3899 | 0.0006 | 0.822 |
| 16 | 2.65 | 0.1606 | 0.5198 | 1.0481 | 0.0002 | 0.306 |
| 17 | 2.70 | 0.1614 | 0.5174 | 1.0423 | 0.0005 | 0.307 |
| 18 | 2.77 | 0.0851 | 0.2689 | 0.5410 | 0.0007 | 0.590 |
| 19 | 2.95 | 0.1128 | 0.3525 | 0.7083 | 0.0006 | 0.451 |
| 20 | 3.02 | 0.1302 | 0.4101 | 0.8248 | 0.0006 | 0.388 |
| 21 | 3.08 | 0.1595 | 0.5003 | 1.0061 | 0.0005 | 0.318 |
| 22 | 3.14 | 0.1182 | 0.3710 | 0.7463 | 0.0005 | 0.428 |
| 23 | 3.44 | 0.1457 | 0.4514 | 0.9067 | 0.0003 | 0.352 |
| 24 | 3.54 | 0.1221 | 0.3755 | 0.7533 | 0.0013 | 0.422 |
| 25 | 3.55 | 0.1543 | 0.4760 | 0.9556 | 0.0007 | 0.334 |
| 26 | 3.61 | 0.1566 | 0.4768 | 0.9557 | 0.0018 | 0.333 |
| 27 | 3.84 | 0.1840 | 0.5619 | 1.1269 | 0.0010 | 0.283 |
| 28 | 3.94 | 0.1839 | 0.5561 | 1.1138 | 0.0021 | 0.285 |
| 29 | 3.97 | 0.1584 | 0.4780 | 0.9570 | 0.0018 | 0.332 |
| 30 | 4.08 | 0.1593 | 0.4798 | 0.9610 | 0.0013 | 0.331 |
| 31 | 4.15 | 0.1851 | 0.5552 | 1.1116 | 0.0013 | 0.286 |
| 32 | 4.28 | 0.1579 | 0.4668 | 0.9326 | 0.0041 | 0.338 |
| 33 | 4.33 | 0.2102 | 0.6251 | 1.2502 | 0.0008 | 0.254 |
| 34 | 4.42 | 0.1782 | 0.5283 | 1.0562 | 0.0005 | 0.301 |
| 35 | 4.48 | 0.1824 | 0.5415 | 1.0824 | 0.0021 | 0.293 |
| 36 | 4.65 | 0.2207 | 0.6568 | 1.3147 | 0.0013 | 0.242 |
| 37 | 4.75 | 0.1922 | 0.5627 | 1.1244 | 0.0031 | 0.281 |
| 38 | 4.77 | 0.1675 | 0.5071 | 1.0187 | 0.0048 | 0.311 |
| 39 | 5.00 | 0.1591 | 0.4720 | 0.9450 | 0.0003 | 0.337 |
| 40 | 5.09 | 0.1661 | 0.4822 | 0.9629 | 0.0095 | 0.324 |
| 41 | 5.21 | 0.2218 | 0.6585 | 1.3192 | 0.0020 | 0.241 |
| 42 | 5.56 | 0.2008 | 0.5851 | 1.1700 | 0.0037 | 0.270 |
| 43 | 5.63 | 0.3194 | 0.9281 | 1.8547 | 0.0028 | 0.171 |
| 44 | 5.82 | 0.1523 | 0.4564 | 0.9172 | 0.0054 | 0.345 |
| 45 | 5.88 | 0.0944 | 0.2637 | 0.5244 | 0.0067 | 0.589 |
| 46 | 6.30 | 0.2975 | 0.8386 | 1.6735 | 0.0003 | 0.190 |
| 47 | 6.57 | 0.1428 | 0.4841 | 0.9980 | 0.0026 | 0.327 |
| 48 | 6.91 | 0.1705 | 0.5159 | 1.0451 | 0.0000 | 0.308 |
| 49 | 10.65 | 0.0938 | 0.2348 | 0.4617 | 0.0118 | 0.645 |
| 50 | 10.80 | 0.0800 | 0.1944 | 0.3809 | 0.0059 | 0.795 |
| 51 | 10.96 | 0.1372 | 0.3059 | 0.5907 | 0.0023 | 0.516 |
| 52 | 11.05 | 0.0645 | 0.1482 | 0.2882 | 0.0046 | 1.04 |
| 53 | 11.18 | 0.1197 | 0.2709 | 0.5256 | 0.0054 | 0.576 |
| 54 | 11.26 | 0.0951 | 0.2166 | 0.4224 | 0.0177 | 0.679 |
| 55 | 11.35 | 0.0960 | 0.2241 | 0.4377 | 0.0043 | 0.697 |
| 56 | 11.74 | 0.1902 | 0.4171 | 0.8035 | 0.0000 | 0.382 |
| 57 | 12.98 | 0.0471 | 0.1162 | 0.2273 | 0.0236 | 1.14 |
| 58 | 13.13 | 0.0917 | 0.1919 | 0.3660 | 0.0450 | 0.672 |
| 59 | 13.81 | 0.1971 | 0.3982 | 0.7536 | 0.0133 | 0.387 |
| 60 | 13.96 | 0.0715 | 0.1488 | 0.2829 | 0.0268 | 0.906 |
| 61 | 21.61 | 0.0140 | 0.0551 | 0.1161 | 0.0000 | 2.89 |
| 62 | 22.17 | 0.0365 | 0.1385 | 0.2911 | 0.0000 | 1.15 |
| 63 | 22.28 | 0.0609 | 0.1592 | 0.3179 | 0.0130 | 0.925 |
| 64 | 22.94 | 0.0328 | 0.1162 | 0.2411 | 0.0184 | 1.18 |
| 65 | 23.01 | 0.0380 | 0.1376 | 0.2858 | 0.0375 | 0.909 |
| 66 | 23.33 | 0.0219 | 0.0714 | 0.1459 | 0.0465 | 1.35 |
| 67 | 23.75 | 0.0628 | 0.1925 | 0.3890 | 0.0063 | 0.800 |
| 68 | 24.65 | 0.0666 | 0.1563 | 0.2981 | 0.0978 | 0.626 |
| 69 | 24.81 | 0.0546 | 0.1338 | 0.2576 | 0.0220 | 1.02 |
| 70 | 25.03 | 0.0435 | 0.1008 | 0.1917 | 0.0467 | 1.08 |
| 71 | 25.10 | 0.0545 | 0.1282 | 0.2446 | 0.0331 | 0.987 |
| 72 | 25.50 | 0.0457 | 0.1052 | 0.1996 | 0.0989 | 0.780 |

Over the whole mesh at 300 K, with the branches numbered by frequency and the means weighted by heat capacity:

| Branch | Mean THz | Heat capacity (kJ/(m³ K)) | Mean speed (km/s) | Mean width (THz) | Particle conductivity (mW/(m K)) |
| --- | --- | --- | --- | --- | --- |
| 1 | 0.72 | 30.8 | 1.497 | 0.2224 | 43.0 |
| 2 | 0.92 | 32.6 | 0.958 | 0.2168 | 27.4 |
| 3 | 1.08 | 32.6 | 0.834 | 0.2122 | 13.7 |
| 4 | 1.21 | 32.7 | 0.711 | 0.2172 | 6.2 |
| 5 | 1.35 | 32.7 | 0.710 | 0.2158 | 5.5 |
| 6 | 1.46 | 32.7 | 0.583 | 0.2260 | 3.7 |
| 7 | 1.60 | 32.7 | 0.636 | 0.2475 | 3.6 |
| 8 | 1.75 | 32.6 | 0.508 | 0.2992 | 1.9 |
| 9 | 1.89 | 32.6 | 0.569 | 0.3445 | 1.9 |
| 10 | 2.00 | 32.6 | 0.504 | 0.3655 | 1.4 |
| 11 | 2.11 | 32.5 | 0.491 | 0.3605 | 1.4 |
| 12 | 2.21 | 32.5 | 0.508 | 0.3644 | 1.6 |
| 13 | 2.33 | 32.5 | 0.505 | 0.3389 | 1.7 |
| 14 | 2.44 | 32.4 | 0.443 | 0.3502 | 1.3 |
| 15 | 2.55 | 32.4 | 0.419 | 0.3339 | 1.1 |
| 16 | 2.66 | 32.3 | 0.415 | 0.3614 | 1.1 |
| 17 | 2.76 | 32.3 | 0.389 | 0.3726 | 0.9 |
| 18 | 2.85 | 32.3 | 0.401 | 0.3742 | 0.9 |
| 19 | 2.96 | 32.2 | 0.473 | 0.4039 | 1.2 |
| 20 | 3.07 | 32.2 | 0.437 | 0.4022 | 1.0 |
| 21 | 3.17 | 32.1 | 0.408 | 0.4133 | 0.9 |
| 22 | 3.26 | 32.1 | 0.365 | 0.4252 | 0.7 |
| 23 | 3.39 | 32.0 | 0.363 | 0.4463 | 0.7 |
| 24 | 3.49 | 32.0 | 0.329 | 0.4742 | 0.5 |
| 25 | 3.61 | 31.9 | 0.356 | 0.4889 | 0.5 |
| 26 | 3.69 | 31.9 | 0.326 | 0.4893 | 0.4 |
| 27 | 3.79 | 31.9 | 0.363 | 0.5128 | 0.5 |
| 28 | 3.89 | 31.8 | 0.356 | 0.4971 | 0.5 |
| 29 | 3.98 | 31.8 | 0.372 | 0.5086 | 0.6 |
| 30 | 4.07 | 31.7 | 0.361 | 0.5512 | 0.5 |
| 31 | 4.17 | 31.6 | 0.334 | 0.5486 | 0.4 |
| 32 | 4.28 | 31.6 | 0.357 | 0.5554 | 0.5 |
| 33 | 4.38 | 31.5 | 0.330 | 0.5636 | 0.4 |
| 34 | 4.49 | 31.5 | 0.338 | 0.5738 | 0.4 |
| 35 | 4.59 | 31.4 | 0.338 | 0.5200 | 0.5 |
| 36 | 4.69 | 31.3 | 0.319 | 0.5577 | 0.4 |
| 37 | 4.78 | 31.3 | 0.296 | 0.5869 | 0.3 |
| 38 | 4.95 | 31.2 | 0.300 | 0.5426 | 0.4 |
| 39 | 5.07 | 31.1 | 0.239 | 0.5547 | 0.2 |
| 40 | 5.20 | 31.0 | 0.321 | 0.5871 | 0.4 |
| 41 | 5.31 | 30.9 | 0.318 | 0.6214 | 0.3 |
| 42 | 5.47 | 30.8 | 0.284 | 0.6011 | 0.3 |
| 43 | 5.64 | 30.7 | 0.308 | 0.6262 | 0.3 |
| 44 | 5.88 | 30.5 | 0.370 | 0.4802 | 0.6 |
| 45 | 6.07 | 30.4 | 0.377 | 0.4870 | 0.6 |
| 46 | 6.54 | 30.0 | 0.470 | 0.6937 | 0.6 |
| 47 | 6.72 | 29.9 | 0.373 | 0.6120 | 0.4 |
| 48 | 7.04 | 29.6 | 0.315 | 0.6593 | 0.3 |
| 49 | 10.59 | 26.0 | 0.168 | 0.2686 | 0.2 |
| 50 | 10.79 | 25.8 | 0.199 | 0.1888 | 0.4 |
| 51 | 10.93 | 25.6 | 0.092 | 0.3173 | 0.1 |
| 52 | 11.11 | 25.4 | 0.200 | 0.2384 | 0.3 |
| 53 | 11.21 | 25.3 | 0.226 | 0.2347 | 0.3 |
| 54 | 11.33 | 25.1 | 0.229 | 0.2152 | 0.4 |
| 55 | 11.46 | 25.0 | 0.388 | 0.2370 | 1.0 |
| 56 | 11.84 | 24.6 | 0.188 | 0.2750 | 0.2 |
| 57 | 13.08 | 23.1 | 0.375 | 0.1615 | 1.4 |
| 58 | 13.20 | 22.9 | 0.328 | 0.2262 | 1.0 |
| 59 | 13.74 | 22.3 | 0.448 | 0.2162 | 1.3 |
| 60 | 14.02 | 21.9 | 0.292 | 0.2022 | 0.6 |
| 61 | 21.85 | 12.9 | 0.446 | 0.1140 | 1.6 |
| 62 | 22.47 | 12.3 | 0.545 | 0.1729 | 1.7 |
| 63 | 22.72 | 12.1 | 0.908 | 0.1757 | 4.5 |
| 64 | 23.11 | 11.7 | 0.449 | 0.1439 | 1.2 |
| 65 | 23.35 | 11.5 | 0.611 | 0.1426 | 2.7 |
| 66 | 23.57 | 11.3 | 0.656 | 0.1502 | 2.6 |
| 67 | 24.10 | 10.8 | 1.172 | 0.1782 | 6.6 |
| 68 | 24.58 | 10.4 | 0.409 | 0.2103 | 0.6 |
| 69 | 24.78 | 10.2 | 0.373 | 0.1773 | 0.6 |
| 70 | 24.98 | 10.0 | 0.284 | 0.1721 | 0.3 |
| 71 | 25.12 | 9.9 | 0.452 | 0.1487 | 0.9 |
| 72 | 25.44 | 9.6 | 0.240 | 0.2140 | 0.2 |

The heat capacity comes to 1.95 MJ/(m³ K), and the last column to 0.164 W/(m K). The mean mode moves at 0.43 km/s and has a width of 0.39 THz, against a mean spacing between branches of 25.52/72 = 0.35 THz. Weighted by the particle conductivity, the median speed is 1.46 km/s, the median lifetime 1.0 ps and the median mean free path 1.5 nm.

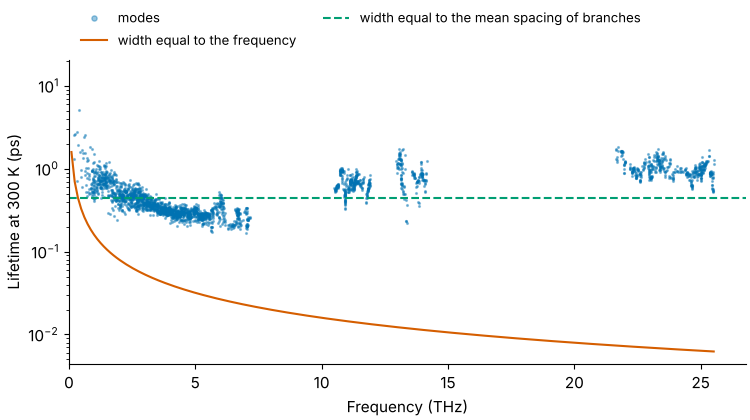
The lifetimes at 300 K of 2,500 modes of S699, picked at random from the mesh's distinct wave vectors. Modes below the dashed line overlap their neighbours, as do some above it where branches crowd. Below the solid line a mode would hardly oscillate, and none of those drawn lies there.

#### The conductivity

Conductivities are in W/(m K). x, y and z are the Cartesian axes in which the conventional cell's unit vectors are a = (1.000, 0.009, −0.007), b = (0.010, 1.000, 0.004), c = (−0.015, 0.004, 1.000).

| T (K) | xx | yy | zz | yz | xz | xy | Mean as particles | Mean between branches | Mean in total | Width ÷ frequency, capped at 100%, mean by heat capacity |
| --- | --- | --- | --- | --- | --- | --- | --- | --- | --- | --- |
| 50 | 1.075 | 1.232 | 0.746 | −0.244 | 0.006 | 0.087 | 0.908 | 0.110 | 1.018 | 2.3% |
| 100 | 0.616 | 0.792 | 0.565 | −0.112 | −0.012 | 0.058 | 0.415 | 0.243 | 0.658 | 4.5% |
| 150 | 0.514 | 0.706 | 0.537 | −0.082 | −0.017 | 0.053 | 0.279 | 0.307 | 0.585 | 6.4% |
| 200 | 0.474 | 0.680 | 0.532 | −0.067 | −0.020 | 0.052 | 0.219 | 0.343 | 0.562 | 8.1% |
| 300 | 0.446 | 0.668 | 0.541 | −0.053 | −0.021 | 0.051 | 0.164 | 0.388 | 0.552 | 11.2% |
| 400 | 0.435 | 0.663 | 0.551 | −0.045 | −0.022 | 0.052 | 0.135 | 0.415 | 0.550 | 14.2% |
| 500 | 0.428 | 0.657 | 0.559 | −0.041 | −0.023 | 0.052 | 0.114 | 0.434 | 0.548 | 17.3% |
| 600 | 0.422 | 0.651 | 0.565 | −0.038 | −0.023 | 0.053 | 0.099 | 0.447 | 0.546 | 20.3% |
| 750 | 0.416 | 0.644 | 0.573 | −0.035 | −0.023 | 0.053 | 0.082 | 0.462 | 0.544 | 24.9% |
| 900 | 0.411 | 0.640 | 0.580 | −0.033 | −0.024 | 0.054 | 0.070 | 0.473 | 0.543 | 29.5% |

At 300 K the principal values are 0.434, 0.522 and 0.700, and the terms between branches give 70% of the mean. From 300 to 600 K the mean goes as T to the power −0.01, where particles with a classical heat capacity would give −1. The value at 50 K hangs on few modes, and is the least sure.

With the heat capacity C, the mean conductivity gives the diffusivity κ/C, which sets how fast a change of temperature spreads, and the effusivity √(κC), which sets how much heat a surface takes up.

| T (K) | κ (W/(m K)) | C (MJ/(m³ K)) | Diffusivity (mm²/s) | Effusivity (W √s/(m² K)) |
| --- | --- | --- | --- | --- |
| 100 | 0.658 | 1.26 | 0.523 | 910 |
| 300 | 0.552 | 1.95 | 0.283 | 1040 |
| 600 | 0.546 | 2.22 | 0.246 | 1100 |

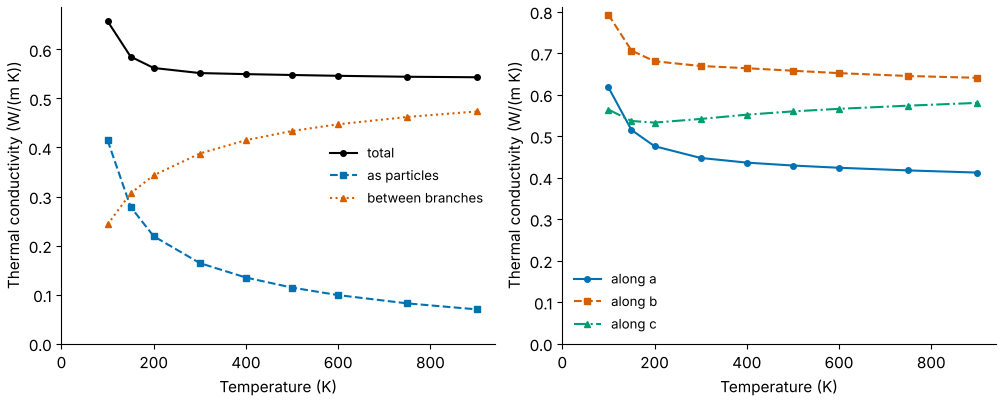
The lattice's thermal conductivity of S699, from the first run (on a mesh, with Lorentzian lines), as the mean over directions with its two parts (left), and in total along the conventional cell's axes (right).

#### Which phonons carry it

| Frequency (THz) | Particle conductivity at 300 K (mW/(m K)) |
| --- | --- |
| 0.00 to 1.28 | 90.2 |
| 1.28 to 2.55 | 24.6 |
| 2.55 to 3.83 | 9.9 |
| 3.83 to 5.10 | 5.0 |
| 5.10 to 6.38 | 2.5 |
| 6.38 to 7.66 | 1.3 |
| 7.66 to 8.93 | 0.0 |
| 8.93 to 10.21 | 0.0 |
| 10.21 to 11.48 | 2.3 |
| 11.48 to 12.76 | 0.6 |
| 12.76 to 14.04 | 3.9 |
| 14.04 to 15.31 | 0.4 |
| 15.31 to 16.59 | 0.0 |
| 16.59 to 17.86 | 0.0 |
| 17.86 to 19.14 | 0.0 |
| 19.14 to 20.41 | 0.0 |
| 20.41 to 21.69 | 0.1 |
| 21.69 to 22.97 | 7.5 |
| 22.97 to 24.24 | 11.7 |
| 24.24 to 25.52 | 4.1 |

| Mean free path up to (nm) | Share of the particle conductivity |
| --- | --- |
| 0.060 | 0.3% |
| 0.12 | 3.0% |
| 0.24 | 12.0% |
| 0.48 | 25.4% |
| 0.96 | 38.1% |
| 1.9 | 55.2% |
| 3.9 | 72.6% |
| 7.7 | 86.3% |

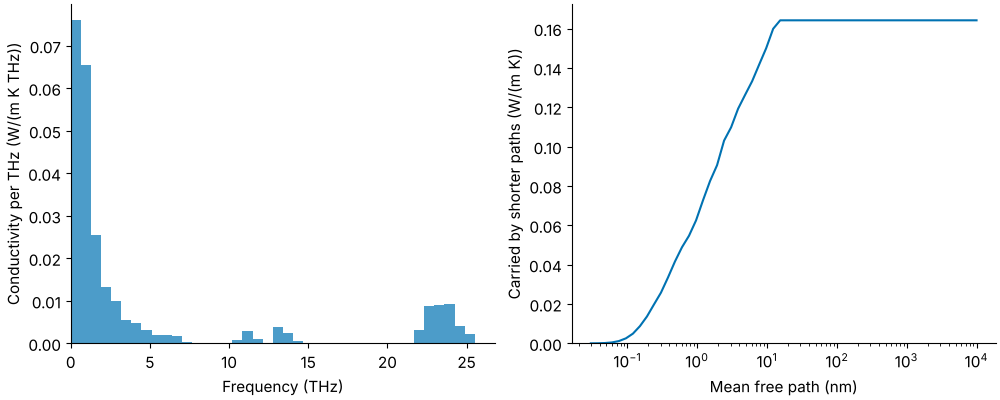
Which phonons of S699 carry the particle part of the conductivity at 300 K, by frequency (left) and accumulated over mean free path (right). Half of it comes from under 1.1 THz, and half from paths shorter than 1.5 nm.

Walls a distance L apart add a rate of about v/L to each mode. This is the mean conductivity with them, taking the terms between branches as unchanged, beside that of an isotopically pure crystal.

| T (K) | Large crystal | L = 10 nm | L = 30 nm | L = 100 nm | L = 1,000 nm | No isotopes |
| --- | --- | --- | --- | --- | --- | --- |
| 100 | 0.658 | 0.485 | 0.560 | 0.617 | 0.653 | 0.659 |
| 300 | 0.552 | 0.521 | 0.538 | 0.547 | 0.551 | 0.557 |
| 600 | 0.546 | 0.536 | 0.542 | 0.545 | 0.546 | 0.549 |

#### Convergence

At 300 K, as means over directions in W/(m K):

| Run | Wave vectors | Range of the constants (Å) | As particles | Between branches | Total |
| --- | --- | --- | --- | --- | --- |
| Main | 224 | 5.91 | 0.164 | 0.388 | 0.552 |
| Coarser mesh | 90 | 5.91 | 0.142 | 0.384 | 0.525 |
| Coarser mesh and shorter range | 90 | 4.84 | 0.133 | 0.386 | 0.518 |

The runs' differences give an error bar on the mean at 300 K. Where the finer mesh gives more, what a mesh misses is taken to go as its spacing.

| Source | Arithmetic | Change (W/(m K)) |
| --- | --- | --- |
| Mesh, carried on to an endless one | (0.552 − 0.525)/(∛(224/90) − 1) | 0.076 |
| Range of the constants | 0.518 − 0.525 | −0.007 |

The root of the sum of their squares is 0.076 W/(m K).

A finite mesh misses the longest sound waves, and relaxation times treat collisions that keep the crystal momentum as if they resisted the flow. Both tend to make the value too low, and leaving out four-phonon scattering and defects makes it too high.

### The polymorph's values

At 300 K the mean is 0.55 ± 0.08 W/(m K). That bar is the mean's alone, and covers the mesh and the range of the third-order constants, but those constants weren't tested against DFT for S699. It doesn't cover the harmonic supercell's size, four-phonon scattering, the shift of frequencies with temperature or defects, which may matter more.

At 300 K S699 conducts 0.447, 0.669 and 0.541 W/(m K) along its conventional axes a, b and c. Half of its particle part comes from mean free paths under 1.5 nm, and grains of 30 nm would bring the mean down to 0.538 W/(m K).

In S699 the modes' widths at 300 K average 11% of their frequencies, counting none as over 100%, and modes wider than their frequency hold 0.0% of the heat capacity. The theory takes the widths to be small, so the value is far rougher than its bar. For these phonons DFT's structure of S699 was relaxed afresh in the learned potential, which changed it by 1.5% in volume and up to 1.09 Å in an atom's place. The phonons are those of the result, which can differ from the search's structure too. In the learned potential S699 doesn't keep DFT's structure (P2/m). Relaxed and then shaken, it falls by a further 7.5 meV per atom to a distorted one (P1), and its phonons are those of that structure. With the force constants interpolated between the supercell's own wave vectors, S699 has imaginary modes down to 0.48i THz, which are left out of any sum that meets them. At q = (−2/7, 0, −1/7) in the conventional cell's reciprocal axes, interpolation gives 0.48i THz, and a supercell that holds that wave vector gives 0.53 THz. So that mode is an artefact of the interpolation. False softness tends to overstate the atoms' thermal motion, and makes other values that hang on the lowest modes less sure. In S699 46% of the rms force at 300 K isn't harmonic, so its values at that temperature and above are rough. No separate long-range electric term is added to the phonons, so the splitting of longitudinal from transverse optical modes is missing at Γ and rough near it. The values are for a perfect crystal, and assume that the phase survives at each temperature.

The terms between branches here have Lorentzian lines, which overstate the pairs of modes that lie far apart in frequency. A rough test took the modes as damped oscillators instead, with 16 wave vectors, a small supercell and the widths found before. At 300 K it lowers the mean conductivity of S699 by 9%, or 10% in the worst direction. So the values with Lorentzians are probably too high by about that much, which their bars don't cover.

Further known sources of error: the Lorentzian lines, which overstate the terms between branches.

